# Simulated properties of RbXeF3, polymorph S8

The nominal charges in RbXeF3 are Rb +1, Xe +2 and F -1. A structure search gave the polymorphs and their orderings their names. Our DFT code, like VASP, is a plane-wave DFT code. These logs supplement a report on the compound, whose other calculations supply the inputs that aren't derived here.

S8, an ordered state, as relaxed in r²SCAN+rVV10 with no U, in fractional coordinates:
Pm; a 6.849, b 3.953, c 15.896, α 90.0, β 90.1, γ 90.0
Rb 1a 0.263 0.000 0.180
Rb 1a 0.257 0.000 0.950
Rb 1b 0.756 0.500 0.049
Rb 1b 0.765 0.500 0.818
Xe 1b 0.775 0.500 0.566
Xe 1a 0.273 0.000 0.710
Xe 1b 0.772 0.500 0.289
Xe 1a 0.275 0.000 0.432
F 1b 0.481 0.500 0.568
F 1a 0.573 0.000 0.705
F 1b 0.160 0.500 0.071
F 1b 0.478 0.500 0.287
F 1b 0.071 0.500 0.294
F 1a 0.644 0.000 0.156
F 1b 0.070 0.500 0.567
F 1a 0.980 0.000 0.711
F 1a 0.569 0.000 0.432
F 1a 0.661 0.000 0.928
F 1b 0.146 0.500 0.843
F 1a 0.981 0.000 0.431
Rb has 5 or 7 F at 2.64–3.00 Å; Xe has 2 F at 2.01–2.05 Å.
By those neighbours, the Rb polyhedra share corners, edges and faces with one another and form sheets; no two Xe share an anion. All the bonds between cations and anions together form isolated groups and sheets.

A calculation below may use another cell or other axes, or relax the structure again.

## Carrier masses of RbXeF3 (S8)

The bands are VASP's, in r²SCAN, with a Hubbard U where the polymorph has one.

The values are those of state S8, which stands for the polymorph.

### The bands

The cell, in Å, is the one relaxed in r²SCAN+rVV10, with 20 atoms. Tensors below are in its Cartesian frame, directions in square brackets are the nearest short multiples of its vectors, within 8°, and k-points are fractions of its reciprocal vectors.

```
    0.0000    -3.9534     0.0000
   -6.8486     0.0000     0.0019
    0.0242     0.0000   -15.8955
```

The density was found in r²SCAN without spin–orbit coupling, in VASP, with plane waves to 500 eV on a 7×4×2 mesh. rVV10, which serves the forces, is left out. The last run stopped on the change in energy, with the density's residual still at 0.023.

VASP printed these iterations, with the energy, its change and the residuals:

```
       N       E                     dE             d eps       ncg     rms          rms(c)
DAV:   1    -0.226756199711E+03   -0.22676E+03   -0.56848E+00  7512   0.222E+01    0.202E+01
DAV:   2    -0.226623559696E+03    0.13264E+00   -0.20036E+00  7072   0.895E+00    0.254E+00
DAV:   3    -0.226543915919E+03    0.79644E-01   -0.23261E-01  7296   0.266E+00    0.506E+00
DAV:   4    -0.226527907869E+03    0.16008E-01   -0.27243E-02  7400   0.897E-01    0.348E+00
DAV:   5    -0.226464787502E+03    0.63120E-01   -0.67228E-02  7544   0.187E+00    0.424E+00
DAV:   6    -0.226462783430E+03    0.20041E-02   -0.20389E-02  6768   0.716E-01    0.218E+00
DAV:   7    -0.226461539326E+03    0.12441E-02   -0.31338E-03  7392   0.374E-01    0.462E+00
DAV:   8    -0.226451220175E+03    0.10319E-01   -0.20077E-02  8440   0.116E+00    0.335E+00
DAV:   9    -0.226451047696E+03    0.17248E-03   -0.42139E-03  6456   0.308E-01    0.264E+00
DAV:  10    -0.226451001680E+03    0.46016E-04   -0.33216E-04  6240   0.916E-02    0.205E+00
DAV:  11    -0.226451006738E+03   -0.50572E-05   -0.22323E-05  3472   0.346E-02    0.205E+00
DAV:  12    -0.226451011069E+03   -0.43313E-05   -0.15044E-05  3192   0.469E-02    0.204E+00
DAV:  13    -0.226450964547E+03    0.46522E-04   -0.11471E-03  6856   0.257E-01    0.214E+00
DAV:  14    -0.226451041535E+03   -0.76988E-04   -0.37378E-03  7392   0.491E-01    0.122E+00
DAV:  15    -0.226451941474E+03   -0.89994E-03   -0.33676E-03  7480   0.438E-01    0.173E+00
DAV:  16    -0.226452665745E+03   -0.72427E-03   -0.13023E-03  7008   0.282E-01    0.238E+00
DAV:  17    -0.226452044499E+03    0.62125E-03   -0.82434E-04  6760   0.222E-01    0.275E+00
DAV:  18    -0.226448766641E+03    0.32779E-02   -0.25469E-02  6584   0.152E+00    0.903E-01
DAV:  19    -0.226449882813E+03   -0.11162E-02   -0.10586E-02  7240   0.540E-01    0.156E+00
DAV:  20    -0.226449694973E+03    0.18784E-03   -0.25636E-03  6744   0.494E-01    0.858E-01
DAV:  21    -0.226449799391E+03   -0.10442E-03   -0.16464E-03  7424   0.291E-01    0.138E-01
DAV:  22    -0.226449893453E+03   -0.94062E-04   -0.31525E-04  5936   0.129E-01    0.228E-01
DAV:  23    -0.226449892525E+03    0.92839E-06   -0.30355E-05  3128   0.555E-02
   1 F= -.22644989E+03 E0= -.22644989E+03  d E =-.254859E-21
```

Transport needs the bands' slopes within a few kT of each edge, which a uniform mesh smooths over where a valley is narrow. So the levels were found on a 10×6×4 mesh. No band bends sharply enough near an edge to need a finer spacing there. The mesh has 84 distinct k-points. 12 valence and 4 conduction bands come within 1.2 eV of the edges, and BoltzTraP2 fitted each by a Fourier series that reaches 117 Å in real space. The density, the levels and the fit took 1319 s on 16 CPUs (AMD EPYC).

These are the levels in eV that VASP returned at those k-points, beginning with the nearest to either edge. V1 is the highest valence level and C1 the lowest conduction level.

| k | V3 | V2 | V1 | C1 | C2 | C3 |
| --- | --- | --- | --- | --- | --- | --- |
| (0.3, 0, 0) | −0.9637 | −0.9256 | −0.9155 | 1.5732 | 1.7578 | 1.9593 |
| (0.4, 0, 0.5) | −0.9751 | −0.9411 | −0.9157 | 1.7749 | 1.8530 | 1.9638 |
| (0.4, 0, 0.25) | −0.9751 | −0.9412 | −0.9160 | 1.7753 | 1.8526 | 1.9640 |
| (0.3, 0, 0.25) | −0.9645 | −0.9261 | −0.9162 | 1.5732 | 1.7584 | 1.9587 |
| (0.4, 0, 0) | −0.9753 | −0.9411 | −0.9163 | 1.7756 | 1.8521 | 1.9643 |
| (0.3, 0, 0.5) | −0.9651 | −0.9263 | −0.9168 | 1.5730 | 1.7590 | 1.9583 |
| (0, 0.333, 0) | −0.9824 | −0.9755 | −0.9726 | 1.0661 | 1.3232 | 1.5328 |
| (0, 0.333, 0.25) | −0.9819 | −0.9757 | −0.9737 | 1.0669 | 1.3229 | 1.5321 |
| (0, 0.333, −0.25) | −0.9821 | −0.9758 | −0.9735 | 1.0670 | 1.3229 | 1.5321 |
| (0, 0.333, 0.5) | −0.9812 | −0.9758 | −0.9750 | 1.0679 | 1.3226 | 1.5314 |
| (0.3, 0.167, 0) | −0.9672 | −0.9304 | −0.9225 | 1.5049 | 1.6582 | 1.8375 |
| (0.3, 0.167, −0.25) | −0.9678 | −0.9306 | −0.9229 | 1.5047 | 1.6586 | 1.8373 |
| (0.3, 0.167, 0.25) | −0.9679 | −0.9306 | −0.9230 | 1.5047 | 1.6586 | 1.8373 |
| (0.3, 0.167, 0.5) | −0.9685 | −0.9309 | −0.9234 | 1.5045 | 1.6591 | 1.8371 |
| (0.4, 0.167, 0.5) | −0.9785 | −0.9470 | −0.9236 | 1.6934 | 1.7434 | 1.8414 |
| (0.4, 0.167, −0.25) | −0.9785 | −0.9468 | −0.9237 | 1.6936 | 1.7431 | 1.8419 |
| (0.4, 0.167, 0.25) | −0.9785 | −0.9468 | −0.9238 | 1.6936 | 1.7430 | 1.8418 |
| (0.4, 0.167, 0) | −0.9789 | −0.9467 | −0.9241 | 1.6939 | 1.7426 | 1.8422 |
| (0.2, 0, 0.5) | −0.9517 | −0.9384 | −0.9271 | 1.3813 | 1.6628 | 1.9347 |
| (0.2, 0, 0.25) | −0.9505 | −0.9377 | −0.9279 | 1.3809 | 1.6627 | 1.9349 |
| (0.2, 0, 0) | −0.9495 | −0.9368 | −0.9291 | 1.3809 | 1.6627 | 1.9347 |
| (0.2, 0.167, 0.5) | −0.9582 | −0.9416 | −0.9314 | 1.3207 | 1.5725 | 1.8154 |
| (0.5, 0, 0.5) | −0.9826 | −0.9323 | −0.9315 | 1.9055 | 1.9144 | 1.9711 |
| (0.2, 0.167, 0.25) | −0.9565 | −0.9411 | −0.9319 | 1.3208 | 1.5726 | 1.8155 |
| (0.2, 0.167, −0.25) | −0.9566 | −0.9409 | −0.9319 | 1.3208 | 1.5727 | 1.8155 |
| (0.5, 0, 0.25) | −0.9816 | −0.9332 | −0.9324 | 1.9054 | 1.9143 | 1.9710 |
| (0.2, 0.167, 0) | −0.9553 | −0.9404 | −0.9329 | 1.3209 | 1.5727 | 1.8155 |
| (0.5, 0, 0) | −0.9804 | −0.9339 | −0.9332 | 1.9053 | 1.9142 | 1.9709 |
| (0.3, 0.333, 0) | −0.9760 | −0.9403 | −0.9352 | 1.3920 | 1.4628 | 1.5803 |
| (0.3, 0.333, −0.25) | −0.9767 | −0.9407 | −0.9354 | 1.3917 | 1.4630 | 1.5802 |
| (0.3, 0.333, 0.25) | −0.9768 | −0.9405 | −0.9356 | 1.3917 | 1.4630 | 1.5802 |
| (0.3, 0.333, 0.5) | −0.9776 | −0.9409 | −0.9357 | 1.3915 | 1.4632 | 1.5801 |
| (0.2, 0.333, 0.5) | −0.9731 | −0.9462 | −0.9391 | 1.2363 | 1.3970 | 1.5605 |
| (0.2, 0.333, 0.25) | −0.9720 | −0.9461 | −0.9394 | 1.2361 | 1.3970 | 1.5606 |
| (0.5, 0.167, 0.5) | −0.9849 | −0.9403 | −0.9394 | 1.7947 | 1.8032 | 1.8646 |
| (0.5, 0.167, −0.25) | −0.9844 | −0.9414 | −0.9395 | 1.7947 | 1.8032 | 1.8646 |
| (0.2, 0.333, −0.25) | −0.9720 | −0.9457 | −0.9396 | 1.2362 | 1.3970 | 1.5606 |
| (0.2, 0.333, 0) | −0.9709 | −0.9455 | −0.9398 | 1.2361 | 1.3969 | 1.5607 |
| (0.5, 0.167, 0.25) | −0.9832 | −0.9404 | −0.9404 | 1.7949 | 1.8032 | 1.8647 |
| (0.5, 0.167, 0) | −0.9829 | −0.9416 | −0.9407 | 1.7948 | 1.8032 | 1.8647 |
| (0.3, 0.5, 0) | −0.9872 | −0.9458 | −0.9408 | 1.3743 | 1.3825 | 1.4635 |
| (0.3, 0.5, 0.5) | −0.9875 | −0.9459 | −0.9408 | 1.3744 | 1.3825 | 1.4636 |
| (0.3, 0.5, 0.25) | −0.9874 | −0.9459 | −0.9409 | 1.3744 | 1.3825 | 1.4636 |
| (0.4, 0.333, 0.5) | −0.9840 | −0.9580 | −0.9415 | 1.5224 | 1.5367 | 1.5909 |
| (0.4, 0.333, −0.25) | −0.9840 | −0.9581 | −0.9416 | 1.5222 | 1.5370 | 1.5910 |
| (0.4, 0.333, 0) | −0.9844 | −0.9576 | −0.9418 | 1.5219 | 1.5371 | 1.5910 |
| (0.4, 0.333, 0.25) | −0.9843 | −0.9577 | −0.9418 | 1.5222 | 1.5369 | 1.5910 |
| (0.2, 0.5, 0) | −0.9862 | −0.9475 | −0.9428 | 1.2858 | 1.2927 | 1.4191 |
| (0.2, 0.5, 0.25) | −0.9861 | −0.9477 | −0.9429 | 1.2858 | 1.2927 | 1.4189 |
| (0.2, 0.5, 0.5) | −0.9859 | −0.9477 | −0.9429 | 1.2859 | 1.2927 | 1.4189 |
| (0.1, 0, 0.5) | −0.9742 | −0.9530 | −0.9477 | 1.2439 | 1.5915 | 1.9104 |
| (0.1, 0, 0.25) | −0.9743 | −0.9550 | −0.9479 | 1.2436 | 1.5919 | 1.9101 |
| (0.1, 0, 0) | −0.9744 | −0.9573 | −0.9481 | 1.2433 | 1.5925 | 1.9099 |
| (0.1, 0.167, 0) | −0.9779 | −0.9606 | −0.9506 | 1.1851 | 1.5087 | 1.7925 |
| (0.1, 0.167, 0.25) | −0.9768 | −0.9584 | −0.9509 | 1.1855 | 1.5084 | 1.7926 |
| (0.1, 0.167, −0.25) | −0.9770 | −0.9581 | −0.9510 | 1.1855 | 1.5085 | 1.7926 |
| (0.1, 0.167, 0.5) | −0.9767 | −0.9557 | −0.9517 | 1.1858 | 1.5081 | 1.7926 |
| (0.4, 0.5, 0.5) | −0.9884 | −0.9597 | −0.9549 | 1.4225 | 1.4295 | 1.5212 |
| (0.4, 0.5, 0) | −0.9883 | −0.9598 | −0.9550 | 1.4224 | 1.4294 | 1.5212 |
| (0.4, 0.5, 0.25) | −0.9884 | −0.9598 | −0.9550 | 1.4224 | 1.4294 | 1.5212 |
| (0.1, 0.333, 0) | −0.9868 | −0.9638 | −0.9559 | 1.1136 | 1.3440 | 1.5412 |
| (0, 0, 0) | −0.9745 | −0.9618 | −0.9564 | 1.1935 | 1.5666 | 1.8998 |
| (0.1, 0.333, 0.25) | −0.9851 | −0.9630 | −0.9566 | 1.1142 | 1.3438 | 1.5406 |
| (0.1, 0.333, −0.25) | −0.9854 | −0.9629 | −0.9566 | 1.1142 | 1.3438 | 1.5407 |
| (0, 0, 0.25) | −0.9743 | −0.9621 | −0.9567 | 1.1936 | 1.5660 | 1.9001 |
| (0, 0, 0.5) | −0.9738 | −0.9624 | −0.9570 | 1.1940 | 1.5652 | 1.9004 |
| (0.5, 0.333, −0.25) | −0.9856 | −0.9608 | −0.9571 | 1.5594 | 1.5663 | 1.6545 |
| (0.5, 0.333, 0.5) | −0.9862 | −0.9593 | −0.9576 | 1.5595 | 1.5664 | 1.6545 |
| (0.1, 0.333, 0.5) | −0.9842 | −0.9616 | −0.9577 | 1.1148 | 1.3436 | 1.5402 |
| (0.5, 0.333, 0) | −0.9850 | −0.9599 | −0.9583 | 1.5593 | 1.5662 | 1.6544 |
| (0.5, 0.333, 0.25) | −0.9846 | −0.9591 | −0.9587 | 1.5593 | 1.5663 | 1.6544 |
| (0.1, 0.5, 0) | −0.9930 | −0.9631 | −0.9595 | 1.1987 | 1.2045 | 1.3910 |
| (0.1, 0.5, 0.25) | −0.9928 | −0.9634 | −0.9599 | 1.1992 | 1.2050 | 1.3906 |
| (0.1, 0.5, 0.5) | −0.9926 | −0.9637 | −0.9601 | 1.1999 | 1.2057 | 1.3903 |
| (0, 0.167, 0) | −0.9784 | −0.9655 | −0.9620 | 1.1347 | 1.4850 | 1.7831 |
| (0, 0.167, −0.25) | −0.9779 | −0.9662 | −0.9623 | 1.1352 | 1.4845 | 1.7830 |
| (0, 0.167, 0.25) | −0.9778 | −0.9664 | −0.9624 | 1.1351 | 1.4844 | 1.7829 |
| (0, 0.167, 0.5) | −0.9768 | −0.9671 | −0.9627 | 1.1356 | 1.4840 | 1.7830 |
| (0.5, 0.5, 0) | −0.9800 | −0.9757 | −0.9718 | 1.4357 | 1.4420 | 1.5479 |
| (0.5, 0.5, 0.25) | −0.9799 | −0.9763 | −0.9718 | 1.4358 | 1.4420 | 1.5480 |
| (0.5, 0.5, 0.5) | −0.9798 | −0.9768 | −0.9718 | 1.4358 | 1.4420 | 1.5479 |
| (0, 0.5, 0) | −0.9884 | −0.9810 | −0.9776 | 1.1623 | 1.1678 | 1.3808 |
| (0, 0.5, 0.25) | −0.9886 | −0.9814 | −0.9780 | 1.1631 | 1.1686 | 1.3800 |
| (0, 0.5, 0.5) | −0.9888 | −0.9820 | −0.9787 | 1.1640 | 1.1696 | 1.3792 |

BoltzTraP2 returned −0.9124 eV for the valence band's top and 1.0610 eV for the conduction band's bottom. Their difference is a gap of 1.973 eV, against 2.003 eV in the run that relaxed the cell, which had rVV10 and other settings. A semilocal gap is too narrow, and a hybrid functional widens it by mixing in exact exchange. In separate runs in our DFT code, the dielectric-dependent hybrid of r²SCAN made this state's gap 3.854 eV wider than r²SCAN did, so for transport the two sides were moved that much further apart. That matters only for carriers that heat excites across it, and leaves the masses as they are.

A series can swing between its points, so 40 further k-points beside the edges were calculated and kept out of the fit:

| k | V1 calculated | V1 fitted | C1 calculated | C1 fitted |
| --- | --- | --- | --- | --- |
| (0.003, 0.322, −0.011) | −0.9721 | −0.9719 | 1.0670 | 1.0628 |
| (−0.016, 0.325, 0.028) | −0.9716 | −0.9716 | 1.0679 | 1.0650 |
| (−0.01, 0.365, −0.071) | −0.9736 | −0.9740 | 1.0694 | 1.0832 |
| (−0.041, 0.392, 0.057) | −0.9704 | −0.9716 | 1.0852 | 1.1103 |
| (0.003, 0.322, 0.239) | −0.9732 | −0.9729 | 1.0677 | 1.0635 |
| (−0.016, 0.325, 0.278) | −0.9727 | −0.9729 | 1.0688 | 1.0659 |
| (−0.01, 0.365, 0.179) | −0.9741 | −0.9746 | 1.0698 | 1.0836 |
| (−0.041, 0.392, 0.307) | −0.9716 | −0.9727 | 1.0864 | 1.1113 |
| (0.003, 0.322, 0.489) | −0.9744 | −0.9743 | 1.0687 | 1.0646 |
| (−0.016, 0.325, −0.472) | −0.9735 | −0.9739 | 1.0696 | 1.0667 |
| (−0.01, 0.365, 0.429) | −0.9755 | −0.9761 | 1.0711 | 1.0848 |
| (−0.041, 0.392, −0.443) | −0.9722 | −0.9733 | 1.0869 | 1.1118 |
| (0.003, 0.322, −0.261) | −0.9731 | −0.9729 | 1.0679 | 1.0638 |
| (−0.016, 0.325, −0.222) | −0.9723 | −0.9723 | 1.0685 | 1.0657 |
| (−0.01, 0.365, −0.321) | −0.9748 | −0.9753 | 1.0707 | 1.0844 |
| (−0.041, 0.392, −0.193) | −0.9708 | −0.9719 | 1.0858 | 1.1108 |
| (0.103, 0.322, −0.011) | −0.9548 | −0.9548 | 1.1176 | 1.1138 |
| (0.084, 0.325, 0.028) | −0.9589 | −0.9593 | 1.1009 | 1.0983 |
| (0.09, 0.365, −0.071) | −0.9590 | −0.9594 | 1.1069 | 1.1197 |
| (0.059, 0.392, 0.057) | −0.9667 | −0.9679 | 1.0936 | 1.1182 |
| (0.303, −0.012, −0.011) | −0.9152 | −0.9153 | 1.5788 | 1.5786 |
| (0.284, −0.009, 0.028) | −0.9175 | −0.9173 | 1.5411 | 1.5416 |
| (0.29, 0.032, −0.071) | −0.9170 | −0.9169 | 1.5507 | 1.5511 |
| (0.259, 0.059, 0.057) | −0.9219 | −0.9212 | 1.4819 | 1.4831 |
| (0.303, −0.012, 0.239) | −0.9159 | −0.9159 | 1.5787 | 1.5786 |
| (0.284, −0.009, 0.278) | −0.9184 | −0.9178 | 1.5409 | 1.5416 |
| (0.29, 0.032, 0.179) | −0.9174 | −0.9172 | 1.5507 | 1.5511 |
| (0.259, 0.059, 0.307) | −0.9225 | −0.9211 | 1.4816 | 1.4831 |
| (0.303, −0.012, 0.489) | −0.9165 | −0.9166 | 1.5785 | 1.5784 |
| (0.284, −0.009, −0.472) | −0.9190 | −0.9182 | 1.5408 | 1.5415 |
| (0.29, 0.032, 0.429) | −0.9183 | −0.9179 | 1.5502 | 1.5510 |
| (0.259, 0.059, −0.443) | −0.9227 | −0.9211 | 1.4815 | 1.4831 |
| (0.403, −0.012, −0.011) | −0.9167 | −0.9168 | 1.7807 | 1.7810 |
| (0.384, −0.009, 0.028) | −0.9146 | −0.9141 | 1.7449 | 1.7434 |
| (0.39, 0.032, −0.071) | −0.9155 | −0.9151 | 1.7535 | 1.7528 |
| (0.359, 0.059, 0.057) | −0.9141 | −0.9135 | 1.6843 | 1.6824 |
| (0.403, −0.012, 0.489) | −0.9160 | −0.9162 | 1.7801 | 1.7803 |
| (0.384, −0.009, −0.472) | −0.9144 | −0.9139 | 1.7442 | 1.7426 |
| (0.39, 0.032, 0.429) | −0.9151 | −0.9148 | 1.7532 | 1.7522 |
| (0.359, 0.059, −0.443) | −0.9143 | −0.9140 | 1.6838 | 1.6818 |

Over all the bands, weighted by how near each level is to its edge, the root mean square miss is 5.4 meV. The series overshoots the calculated edges by 5 meV at most.

### Valleys and band edges

A valley is a minimum of a band's distance from the gap. Minima with a barrier of under 15 meV between them count as one valley, which is placed at a point of symmetry if it holds one, and its depth is that of its lowest point. These lie within 0.3 eV of their edge. Copies are those that symmetry makes, less any that are joined in that way, and more copies or bands hold more carriers at the same energy.

| Carriers | k | Depth (eV) | Copies | Bands |
| --- | --- | --- | --- | --- |
| holes | (−0.354, 0, 0) | 0.000 | 2 | 1 |
| holes | (0.281, 0, 0) | 0.012 | 2 | 1 |
| holes | (0.219, 0, 0) | 0.037 | 2 | 1 |
| holes | (0.5, 0.5, 0) | 0.067 | 1 | 1 |
| holes | (0.5, 0, 0.5) | 0.124 | 1 | 2 |
| holes | (0, 0, 0.5) | 0.142 | 1 | 1 |
| electrons | (0, −0.3, 0) | 0.000 | 2 | 1 |

The highest valence band is 0.06 eV wide among the calculated points, and the lowest conduction band 0.84 eV.

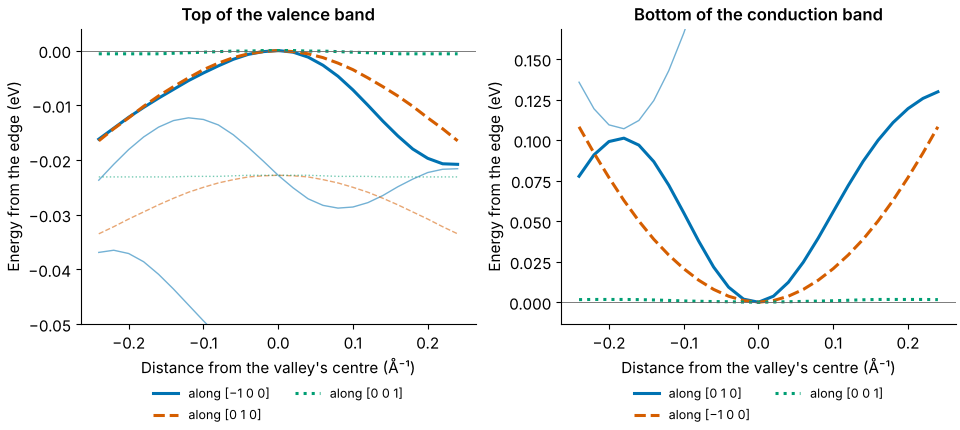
The interpolated bands of RbXeF3 (S8) near each edge, in r²SCAN, along the three principal axes of that side's conductivity. Thick lines are the band at the edge, and thin ones any of the next three that come into view. The two panels have their own scales.

The band at the holes' edge, in eV from that edge, through k = (−0.354, 0, 0):

| Distance (Å⁻¹) | Along [−1 0 0] | Along [0 1 0] | Along [0 0 1] |
| --- | --- | --- | --- |
| −0.24 | −0.0162 | −0.0165 | −0.0006 |
| −0.22 | −0.0142 | −0.0143 | −0.0006 |
| −0.20 | −0.0122 | −0.0123 | −0.0006 |
| −0.18 | −0.0104 | −0.0102 | −0.0006 |
| −0.16 | −0.0087 | −0.0083 | −0.0006 |
| −0.14 | −0.0071 | −0.0066 | −0.0005 |
| −0.12 | −0.0055 | −0.0050 | −0.0004 |
| −0.10 | −0.0041 | −0.0035 | −0.0003 |
| −0.08 | −0.0028 | −0.0023 | −0.0002 |
| −0.06 | −0.0016 | −0.0013 | −0.0001 |
| −0.04 | −0.0007 | −0.0006 | −0.0001 |
| −0.02 | −0.0002 | −0.0002 | 0.0000 |
| 0.00 | 0.0000 | 0.0000 | 0.0000 |
| 0.02 | −0.0003 | −0.0002 | 0.0000 |
| 0.04 | −0.0012 | −0.0006 | −0.0001 |
| 0.06 | −0.0027 | −0.0013 | −0.0001 |
| 0.08 | −0.0047 | −0.0023 | −0.0002 |
| 0.10 | −0.0072 | −0.0035 | −0.0003 |
| 0.12 | −0.0100 | −0.0050 | −0.0004 |
| 0.14 | −0.0129 | −0.0066 | −0.0005 |
| 0.16 | −0.0156 | −0.0083 | −0.0006 |
| 0.18 | −0.0180 | −0.0102 | −0.0006 |
| 0.20 | −0.0197 | −0.0123 | −0.0006 |
| 0.22 | −0.0207 | −0.0143 | −0.0006 |
| 0.24 | −0.0208 | −0.0165 | −0.0006 |

Its rise is its mean move away from the gap at ±0.04 Å⁻¹, and a parabola has m/mₑ = 3.81 eV Å² × k² over that rise. These masses are the fitted series' at this one point, and the next section's average over all the warm carriers. A rise that is smaller than the fit's miss of 5.4 meV gives only a rough one.

| Along | Rise (meV) | Mass (mₑ) |
| --- | --- | --- |
| [−1 0 0] | 0.95 | 6.4 |
| [0 1 0] | 0.60 | 10 |
| [0 0 1] | 0.10 | flat |

The band at the electrons' edge, in eV from that edge, through k = (0, −0.3, 0):

| Distance (Å⁻¹) | Along [0 1 0] | Along [−1 0 0] | Along [0 0 1] |
| --- | --- | --- | --- |
| −0.24 | 0.0777 | 0.1082 | 0.0016 |
| −0.22 | 0.0909 | 0.0920 | 0.0017 |
| −0.20 | 0.0991 | 0.0769 | 0.0017 |
| −0.18 | 0.1012 | 0.0628 | 0.0017 |
| −0.16 | 0.0969 | 0.0501 | 0.0016 |
| −0.14 | 0.0867 | 0.0388 | 0.0014 |
| −0.12 | 0.0722 | 0.0291 | 0.0011 |
| −0.10 | 0.0552 | 0.0207 | 0.0008 |
| −0.08 | 0.0377 | 0.0136 | 0.0006 |
| −0.06 | 0.0217 | 0.0079 | 0.0004 |
| −0.04 | 0.0093 | 0.0037 | 0.0003 |
| −0.02 | 0.0019 | 0.0010 | 0.0001 |
| 0.00 | 0.0000 | 0.0000 | 0.0000 |
| 0.02 | 0.0037 | 0.0010 | 0.0001 |
| 0.04 | 0.0123 | 0.0037 | 0.0003 |
| 0.06 | 0.0247 | 0.0079 | 0.0005 |
| 0.08 | 0.0396 | 0.0136 | 0.0007 |
| 0.10 | 0.0558 | 0.0207 | 0.0009 |
| 0.12 | 0.0719 | 0.0291 | 0.0012 |
| 0.14 | 0.0869 | 0.0388 | 0.0015 |
| 0.16 | 0.0999 | 0.0501 | 0.0017 |
| 0.18 | 0.1108 | 0.0628 | 0.0017 |
| 0.20 | 0.1194 | 0.0769 | 0.0017 |
| 0.22 | 0.1257 | 0.0920 | 0.0017 |
| 0.24 | 0.1298 | 0.1082 | 0.0016 |

Its rises and masses are found in the same way. A rise that is smaller than the fit's miss gives only a rough mass.

| Along | Rise (meV) | Mass (mₑ) |
| --- | --- | --- |
| [0 1 0] | 10.80 | 0.56 |
| [−1 0 0] | 3.70 | 1.6 |
| [0 0 1] | 0.30 | 20 |

### Effective masses

The mass that counts for conduction averages over every valley and band that the carriers occupy. With one time τ between collisions, σ = ne²τ/m, so the calculated σ/τ and n give the tensor 1/m without any knowledge of τ.

For holes at 300 K, BoltzTraP2 returned these densities and conductivities, with σ/τ in 10¹⁶ S/(m s):

| Fermi level into the band (eV) | Holes per cm³ | xx | xy | xz | yy | yz | zz |
| --- | --- | --- | --- | --- | --- | --- | --- |
| −0.330 | 1.02×10¹⁶ | 0.0005 | 0.0000 | 0.0000 | 0.0010 | 0.0000 | 0.0000 |
| −0.310 | 2.21×10¹⁶ | 0.0010 | 0.0000 | 0.0000 | 0.0022 | 0.0000 | 0.0000 |
| −0.290 | 4.80×10¹⁶ | 0.0022 | 0.0000 | 0.0000 | 0.0048 | 0.0000 | 0.0000 |
| −0.270 | 1.04×10¹⁷ | 0.0047 | 0.0000 | 0.0000 | 0.0103 | 0.0000 | 0.0001 |
| −0.250 | 2.26×10¹⁷ | 0.0102 | 0.0000 | 0.0000 | 0.0224 | 0.0000 | 0.0002 |
| −0.230 | 4.89×10¹⁷ | 0.0221 | 0.0000 | 0.0000 | 0.0485 | 0.0000 | 0.0003 |
| −0.210 | 1.06×10¹⁸ | 0.0478 | 0.0000 | 0.0000 | 0.1051 | 0.0000 | 0.0008 |
| −0.190 | 2.30×10¹⁸ | 0.1036 | 0.0000 | 0.0000 | 0.2278 | 0.0000 | 0.0016 |
| −0.170 | 4.98×10¹⁸ | 0.2244 | 0.0000 | −0.0001 | 0.4935 | 0.0000 | 0.0036 |
| −0.150 | 1.08×10¹⁹ | 0.4858 | 0.0000 | −0.0002 | 1.0687 | 0.0000 | 0.0077 |
| −0.130 | 2.33×10¹⁹ | 1.0503 | 0.0000 | −0.0003 | 2.3111 | 0.0000 | 0.0167 |
| −0.110 | 5.05×10¹⁹ | 2.2639 | 0.0000 | −0.0007 | 4.9847 | 0.0000 | 0.0360 |

Between those rows, the 1.0×10¹⁷ holes per cm³ of a net doping of 10¹⁷ have this σ/τ, in the same unit:

```
    0.004510     0.000000    -0.000001
    0.000000     0.009919     0.000000
   -0.000001     0.000000     0.000071
```

Dividing by ne²/mₑ = 0.2818, also in that unit, gives 1/m in 1/mₑ:

```
    0.01600     0.00000     0.00000
    0.00000     0.03520     0.00000
    0.00000     0.00000     0.00025
```

Its principal masses are 28 along [−1 0 0], over 30 along [0 −1 0] and over 30 along [0 0 −1]. The conductivity mass of grains side by side is their harmonic mean, 58.3 mₑ, which says only that the band is flat and its carriers are localised. The Fermi level lies 0.271 eV from the edge, inside the gap, where one parabolic band of free electrons would hold 7.02×10¹⁴ per cm³. The density-of-states mass is therefore (1.00×10¹⁷/7.02×10¹⁴)^(2/3) = 27.3 mₑ.

With four different tenths of the k-points left out of the fit, though never the two at the edges, the conductivity mass is 58.49, 58.75, 58.37 and 58.44. Its largest change, 0.45 mₑ, is taken as the error from the sampling.

For electrons at 300 K, BoltzTraP2 returned these densities and conductivities, with σ/τ in 10¹⁶ S/(m s):

| Fermi level into the band (eV) | Electrons per cm³ | xx | xy | xz | yy | yz | zz |
| --- | --- | --- | --- | --- | --- | --- | --- |
| −0.240 | 1.40×10¹⁶ | 0.0490 | 0.0000 | 0.0000 | 0.0192 | 0.0000 | 0.0000 |
| −0.220 | 3.03×10¹⁶ | 0.1062 | 0.0000 | 0.0000 | 0.0415 | 0.0000 | 0.0000 |
| −0.200 | 6.56×10¹⁶ | 0.2302 | 0.0000 | −0.0001 | 0.0900 | 0.0000 | 0.0001 |
| −0.180 | 1.42×10¹⁷ | 0.4989 | 0.0000 | −0.0001 | 0.1951 | 0.0000 | 0.0001 |
| −0.160 | 3.08×10¹⁷ | 1.0808 | 0.0000 | −0.0003 | 0.4226 | 0.0000 | 0.0003 |
| −0.140 | 6.67×10¹⁷ | 2.3396 | 0.0000 | −0.0007 | 0.9151 | 0.0000 | 0.0007 |
| −0.120 | 1.44×10¹⁸ | 5.0569 | 0.0000 | −0.0014 | 1.9788 | 0.0000 | 0.0014 |
| −0.100 | 3.11×10¹⁸ | 10.8941 | 0.0000 | −0.0030 | 4.2671 | 0.0000 | 0.0030 |
| −0.080 | 6.68×10¹⁸ | 23.3053 | 0.0000 | −0.0065 | 9.1471 | 0.0000 | 0.0064 |
| −0.060 | 1.42×10¹⁹ | 49.1346 | 0.0000 | −0.0137 | 19.3693 | 0.0000 | 0.0133 |
| −0.040 | 2.93×10¹⁹ | 100.6330 | 0.0000 | −0.0280 | 40.0320 | 0.0000 | 0.0260 |
| −0.020 | 5.83×10¹⁹ | 195.4770 | 0.0000 | −0.0545 | 79.1815 | 0.0000 | 0.0465 |

Between those rows, the 1.0×10¹⁷ electrons per cm³ of a net doping of 10¹⁷ have this σ/τ, in the same unit:

```
    0.3508     0.0000    -0.0001
    0.0000     0.1372     0.0000
   -0.0001     0.0000     0.0001
```

Dividing by ne²/mₑ = 0.2818, also in that unit, gives 1/m in 1/mₑ:

```
    1.245     0.000     0.000
    0.000     0.487     0.000
    0.000     0.000     0.000
```

Its principal masses are 0.80 along [0 −1 0], 2.1 along [−1 0 0] and over 30 along [0 0 −1]. The conductivity mass of grains side by side is their harmonic mean, 1.73 mₑ. The Fermi level lies 0.189 eV from the edge, inside the gap, where one parabolic band of free electrons would hold 1.67×10¹⁶ per cm³. The density-of-states mass is therefore (1.00×10¹⁷/1.67×10¹⁶)^(2/3) = 3.30 mₑ.

With four different tenths of the k-points left out of the fit, though never the two at the edges, the conductivity mass is 1.734, 1.855, 1.804 and 1.731. Its largest change, 0.12 mₑ, is taken as the error from the sampling. BoltzTraP2's four fits and sums, for both carriers, took 19 s on 4 CPUs (AMD EPYC).

Hotter carriers reach further from the edge, where a band is no longer a parabola and other valleys begin:

| Carriers | T (K) | Lightest | Middle | Heaviest | Conductivity mass | Density-of-states mass |
| --- | --- | --- | --- | --- | --- | --- |
| holes | 300 | 28.4 | over 30 | over 30 | over 30 | 27.3 |
| holes | 600 | over 30 | over 30 | over 30 | over 30 | 22.8 |
| holes | 900 | over 30 | over 30 | over 30 | over 30 | 19.2 |
| electrons | 300 | 0.803 | 2.05 | over 30 | 1.73 | 3.30 |
| electrons | 600 | 1.24 | 2.29 | over 30 | 2.41 | 2.99 |
| electrons | 900 | 1.59 | 2.63 | over 30 | 2.97 | 2.89 |

### The undoped crystal

A band holds carriers as N = 2(m kT/2πħ²)^(3/2) levels at its edge would, with m the density-of-states mass above. Heat then excites nᵢ = √(N_c N_v) exp(−E_g/2kT) of each kind. The gap is 1.973 + 3.854 = 5.827 eV, with the correction from the dielectric-dependent hybrid of r²SCAN, and is kept at its value for atoms at rest.

| T (K) | N_c (per cm³) | N_v (per cm³) | E_g/2kT | nᵢ (per cm³) | Fermi level above the valence top (eV) |
| --- | --- | --- | --- | --- | --- |
| 300 | 1.50×10²⁰ | 3.57×10²¹ | 112.71 | 8.27×10⁻²⁹ | 2.955 |
| 600 | 3.67×10²⁰ | 7.74×10²¹ | 56.35 | 5.66×10⁻⁴ | 2.992 |
| 900 | 6.41×10²⁰ | 1.10×10²² | 37.57 | 1.28×10⁵ | 3.024 |

### The Hall effect

With one kind of carrier alone, a Hall measurement gives n/r in place of the carriers' density n. With one time between collisions, the factor r is 1 for a single parabolic band, and departs from it where bands are warped or where light and heavy carriers conduct together. The sums were taken on a mesh of 125×75×33. For each carrier, S is the sum of v²(−∂f/∂E) along an axis, in 1/mₑ, and A is that of the slopes times the band's curvature in the plane of two axes, in 1/mₑ². For a field along axis 3, r₃ = A₁₂/(S₁S₂), and likewise for the others. None is given where the carriers would have to move along an axis with a mass over 3, since they would hop. A time that changes with energy would raise r. The fit and these sums took 10 s on 16 CPUs (AMD EPYC).

For electrons, axes 1, 2 and 3 lie along [0 1 0], [1 0 0] and [0 0 −1].

| T (K) | Per cm³ | S₁ | S₂ | S₃ | A₂₃ | A₁₃ | A₁₂ | r₃ |
| --- | --- | --- | --- | --- | --- | --- | --- | --- |
| 300 | 10¹⁷ | 1.245 | 0.4867 | 3.504×10⁻⁴ | 1.996×10⁻⁴ | 4.978×10⁻⁴ | 0.6139 | 1.01 |
| 300 | 10¹⁹ | 1.236 | 0.4859 | 3.375×10⁻⁴ | 1.923×10⁻⁴ | 4.742×10⁻⁴ | 0.6084 | 1.01 |
| 300 | 10²⁰ | 1.150 | 0.4790 | 2.456×10⁻⁴ | 1.403×10⁻⁴ | 3.068×10⁻⁴ | 0.5581 | 1.01 |
| 600 | 10¹⁷ | 0.8089 | 0.4364 | 1.360×10⁻⁴ | 7.812×10⁻⁵ | 1.494×10⁻⁴ | 0.3622 | 1.03 |
| 600 | 10¹⁹ | 0.8041 | 0.4358 | 1.337×10⁻⁴ | 7.679×10⁻⁵ | 1.456×10⁻⁴ | 0.3594 | 1.03 |
| 600 | 10²⁰ | 0.7616 | 0.4307 | 1.147×10⁻⁴ | 6.605×10⁻⁵ | 1.155×10⁻⁴ | 0.3349 | 1.02 |
| 900 | 10¹⁷ | 0.6301 | 0.3797 | 7.229×10⁻⁵ | 4.137×10⁻⁵ | 6.884×10⁻⁵ | 0.2315 | 0.97 |
| 900 | 10¹⁹ | 0.6280 | 0.3792 | 7.149×10⁻⁵ | 4.091×10⁻⁵ | 6.774×10⁻⁵ | 0.2301 | 0.97 |
| 900 | 10²⁰ | 0.6093 | 0.3747 | 6.473×10⁻⁵ | 3.704×10⁻⁵ | 5.865×10⁻⁵ | 0.2176 | 0.95 |

### Limits

A mass's error bar is its largest change when a tenth of the k-points is left out of the fit. That covers the sampling alone, and not the functional or the model. Along [0 0 −1] the electrons' mass is over 3, so their motion that way would be by hopping, and band transport's values along it aren't to be believed. Spin–orbit coupling is left out of S8, though heavy elements make up much of a band edge in the run that relaxed the cell, so that side's mass is uncertain. No Boltzmann mobility is given for holes. The holes' conductivity mass is over 3 electron masses, so they would go only about an atomic spacing between collisions, and band transport doesn't describe them. No Boltzmann mobility is given for electrons. It would need the static permittivity and the elastic constants of this cell from DFT. Whether the crystal can be doped is a question for its defects.

## Thermoelectric transport in RbXeF3 (S8)

The bands are VASP's, in r²SCAN, with a Hubbard U where the polymorph has one.

The values are those of state S8, which stands for the polymorph. The bands, and any rates of scattering, are those of the calculation of the carriers.

### From the bands alone

The Seebeck coefficient S is the mean entropy that a carrier takes with it, over its charge. It depends on how the time between collisions changes with energy, and not on its size, so with few carriers, all of one kind, the bands nearly settle it. Rigid bands are filled to each doping. Two simple models show how much it hangs on the scattering: one time for all carriers, and a rate in proportion to the density of states, as sound waves give. σ/τ is the conductivity for each second of that one time. A mean S is tr(σS)/tr σ, in which each direction counts by its conductivity, so off-diagonal terms can put it outside the three entries shown. The second model's rate can turn the sign of S, which is that model's doing and no prediction. Where heat excites about as many carriers as the doping gives, electrons and holes cancel in S, which then hangs on the gap and on the ratio of their times.

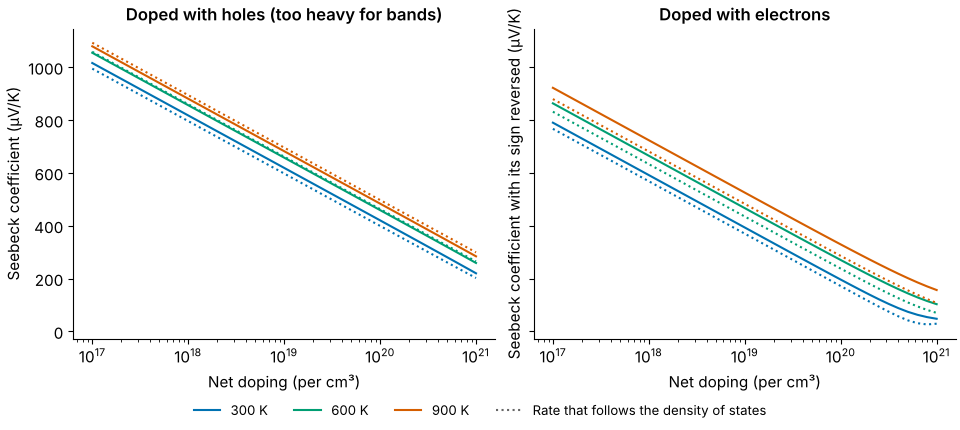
The Seebeck coefficient of RbXeF3 (S8) from its bands alone, for grains side by side. Solid lines give every carrier the same time between collisions, and dotted ones a rate of scattering in proportion to the density of states. Where the carriers are too heavy for bands, the values are only formal.

With holes, which are too heavy for band transport, so that these are formal values, BoltzTraP2's sums give the following, with S in μV/K:

| T (K) | Net doping per cm³ | Fermi level into the band (eV) | S xx | S yy | S zz | Mean S | Mean S in the second model | σ/τ (S/(m s)) |
| --- | --- | --- | --- | --- | --- | --- | --- | --- |
| 300 | 10¹⁷ | −0.271 | +1009 | +1018 | +1051 | +1016 | +994 | 4.83×10¹³ |
| 300 | 3×10¹⁷ | −0.243 | +915 | +924 | +956 | +921 | +900 | 1.45×10¹⁴ |
| 300 | 10¹⁸ | −0.212 | +811 | +820 | +852 | +817 | +796 | 4.83×10¹⁴ |
| 300 | 3×10¹⁸ | −0.183 | +716 | +725 | +758 | +723 | +701 | 1.45×10¹⁵ |
| 300 | 10¹⁹ | −0.152 | +612 | +621 | +654 | +619 | +597 | 4.83×10¹⁵ |
| 300 | 3×10¹⁹ | −0.123 | +518 | +527 | +559 | +524 | +503 | 1.45×10¹⁶ |
| 300 | 10²⁰ | −0.092 | +414 | +423 | +455 | +420 | +399 | 4.79×10¹⁶ |
| 300 | 3×10²⁰ | −0.063 | +319 | +328 | +360 | +325 | +305 | 1.41×10¹⁷ |
| 300 | 10²¹ | −0.030 | +214 | +222 | +256 | +220 | +202 | 4.42×10¹⁷ |
| 600 | 10¹⁷ | −0.582 | +1056 | +1054 | +1061 | +1054 | +1058 | 2.42×10¹³ |
| 600 | 3×10¹⁷ | −0.525 | +961 | +959 | +966 | +960 | +963 | 7.27×10¹³ |
| 600 | 10¹⁸ | −0.463 | +857 | +855 | +863 | +856 | +860 | 2.42×10¹⁴ |
| 600 | 3×10¹⁸ | −0.406 | +763 | +761 | +768 | +761 | +765 | 7.27×10¹⁴ |
| 600 | 10¹⁹ | −0.344 | +659 | +657 | +664 | +657 | +661 | 2.42×10¹⁵ |
| 600 | 3×10¹⁹ | −0.287 | +564 | +562 | +569 | +563 | +567 | 7.26×10¹⁵ |
| 600 | 10²⁰ | −0.225 | +460 | +458 | +465 | +459 | +463 | 2.41×10¹⁶ |
| 600 | 3×10²⁰ | −0.167 | +365 | +363 | +370 | +364 | +368 | 7.14×10¹⁶ |
| 600 | 10²¹ | −0.103 | +261 | +258 | +264 | +259 | +265 | 2.28×10¹⁷ |
| 900 | 10¹⁷ | −0.900 | +1086 | +1076 | +1066 | +1079 | +1092 | 1.66×10¹³ |
| 900 | 3×10¹⁷ | −0.815 | +992 | +981 | +971 | +984 | +998 | 4.98×10¹³ |
| 900 | 10¹⁸ | −0.722 | +888 | +877 | +868 | +880 | +894 | 1.66×10¹⁴ |
| 900 | 3×10¹⁸ | −0.637 | +793 | +782 | +773 | +786 | +799 | 4.98×10¹⁴ |
| 900 | 10¹⁹ | −0.543 | +689 | +679 | +669 | +682 | +696 | 1.66×10¹⁵ |
| 900 | 3×10¹⁹ | −0.458 | +595 | +584 | +574 | +587 | +601 | 4.97×10¹⁵ |
| 900 | 10²⁰ | −0.364 | +491 | +480 | +470 | +483 | +497 | 1.65×10¹⁶ |
| 900 | 3×10²⁰ | −0.278 | +396 | +385 | +375 | +389 | +403 | 4.91×10¹⁶ |
| 900 | 10²¹ | −0.182 | +292 | +280 | +269 | +284 | +299 | 1.59×10¹⁷ |

With four different tenths of the k-points left out of the fit, the mean S at 300 K and 10¹⁹ holes per cm³ is +618.6, +618.3, +618.8 and +618.5.

With electrons, BoltzTraP2's sums give the following, with S in μV/K:

| T (K) | Net doping per cm³ | Fermi level into the band (eV) | S xx | S yy | S zz | Mean S | Mean S in the second model | σ/τ (S/(m s)) |
| --- | --- | --- | --- | --- | --- | --- | --- | --- |
| 300 | 10¹⁷ | −0.189 | −781 | −813 | −713 | −790 | −766 | 1.63×10¹⁵ |
| 300 | 3×10¹⁷ | −0.161 | −686 | −719 | −618 | −695 | −672 | 4.88×10¹⁵ |
| 300 | 10¹⁸ | −0.130 | −582 | −615 | −515 | −591 | −568 | 1.63×10¹⁶ |
| 300 | 3×10¹⁸ | −0.101 | −487 | −520 | −420 | −497 | −473 | 4.87×10¹⁶ |
| 300 | 10¹⁹ | −0.069 | −384 | −417 | −316 | −393 | −370 | 1.62×10¹⁷ |
| 300 | 3×10¹⁹ | −0.039 | −289 | −323 | −222 | −299 | −275 | 4.80×10¹⁷ |
| 300 | 10²⁰ | −0.003 | −185 | −222 | −121 | −196 | −171 | 1.53×10¹⁸ |
| 300 | 3×10²⁰ | +0.042 | −93 | −138 | −41 | −108 | −79 | 3.99×10¹⁸ |
| 300 | 10²¹ | +0.121 | −31 | −67 | +42 | −48 | −29 | 8.63×10¹⁸ |
| 600 | 10¹⁷ | −0.424 | −850 | −888 | −782 | −863 | −831 | 1.17×10¹⁵ |
| 600 | 3×10¹⁷ | −0.368 | −755 | −793 | −687 | −768 | −737 | 3.51×10¹⁵ |
| 600 | 10¹⁸ | −0.305 | −651 | −689 | −583 | −665 | −633 | 1.17×10¹⁶ |
| 600 | 3×10¹⁸ | −0.248 | −557 | −595 | −488 | −570 | −538 | 3.50×10¹⁶ |
| 600 | 10¹⁹ | −0.186 | −453 | −491 | −385 | −466 | −435 | 1.16×10¹⁷ |
| 600 | 3×10¹⁹ | −0.128 | −359 | −397 | −290 | −372 | −340 | 3.46×10¹⁷ |
| 600 | 10²⁰ | −0.061 | −257 | −294 | −186 | −270 | −237 | 1.12×10¹⁸ |
| 600 | 3×10²⁰ | +0.007 | −168 | −202 | −92 | −181 | −147 | 3.09×10¹⁸ |
| 600 | 10²¹ | +0.108 | −100 | −106 | +16 | −103 | −70 | 8.12×10¹⁸ |
| 900 | 10¹⁷ | −0.680 | −921 | −924 | −822 | −922 | −879 | 9.49×10¹⁴ |
| 900 | 3×10¹⁷ | −0.595 | −826 | −829 | −727 | −827 | −784 | 2.85×10¹⁵ |
| 900 | 10¹⁸ | −0.501 | −722 | −725 | −624 | −723 | −681 | 9.48×10¹⁵ |
| 900 | 3×10¹⁸ | −0.416 | −628 | −631 | −529 | −629 | −586 | 2.84×10¹⁶ |
| 900 | 10¹⁹ | −0.322 | −524 | −527 | −425 | −525 | −482 | 9.46×10¹⁶ |
| 900 | 3×10¹⁹ | −0.236 | −430 | −432 | −330 | −431 | −388 | 2.82×10¹⁷ |
| 900 | 10²⁰ | −0.139 | −329 | −329 | −226 | −329 | −286 | 9.24×10¹⁷ |
| 900 | 3×10²⁰ | −0.045 | −243 | −235 | −131 | −240 | −195 | 2.64×10¹⁸ |
| 900 | 10²¹ | +0.081 | −172 | −133 | −26 | −156 | −108 | 7.72×10¹⁸ |

With four different tenths of the k-points left out of the fit, the mean S at 300 K and 10¹⁹ electrons per cm³ is −392.9, −397.5, −393.5 and −393.1.

### Limits

The error bar on a Seebeck coefficient from the bands alone is its largest change when a tenth of the k-points is left out of the fit. That covers the sampling alone, and not the functional or the model. Along [0 0 −1] the electrons' mass is over 3, so their motion that way would be by hopping, and band transport's values along it aren't to be believed. Spin–orbit coupling is left out of S8, though heavy elements make up much of a band edge in the run that relaxed the cell, so that side's mass is uncertain. No power factor is given for holes. The holes' conductivity mass is over 3 electron masses, so they would go only about an atomic spacing between collisions, and band transport doesn't describe them. No power factor is given for electrons. It would need the static permittivity and the elastic constants of this cell from DFT. The holes are so heavy that they may hop, and the Seebeck coefficient of a band then doesn't apply. The bands are taken as rigid, and as they are at 0 K. Whether the crystal can be doped so far, or survives these temperatures, isn't decided here.
